# Simulated properties of Na15TaVSbO15, polymorph S5

The nominal charges in Na15TaVSbO15 are Na +1, Ta +5, V +5, Sb +5 and O -2. A structure search gave the polymorphs and their orderings their names. “The learned potential” is the interatomic potential of that search. These logs supplement a report on the compound, whose other calculations supply the inputs that aren't derived here.

S5, an ordered state, as relaxed in r²SCAN+rVV10 with no U, in fractional coordinates:
Cm; a 16.600, b 9.745, c 5.697, α 90.0, β 106.3, γ 90.0
Na 4b 0.866 0.342 0.149
Na 2a 0.006 0.500 0.418
Na 2a 0.709 0.500 0.906
Na 4b 0.023 0.670 0.969
Na 4b 0.018 0.193 0.486
Na 2a 0.376 0.500 0.235
Na 4b 0.864 0.174 0.690
Na 4b 0.696 0.666 0.338
Na 4b 0.185 0.698 0.806
Ta 2a 0.519 0.500 0.942
V 2a 0.171 0.500 0.322
Sb 2a 0.858 0.500 0.653
O 4b 0.103 0.142 0.939
O 2a 0.457 0.500 0.617
O 4b 0.930 0.650 0.565
O 4b 0.958 0.861 0.083
O 4b 0.121 0.642 0.398
O 2a 0.161 0.500 0.014
O 4b 0.782 0.650 0.738
O 2a 0.934 0.500 0.997
O 2a 0.785 0.500 0.307
O 2a 0.275 0.500 0.480
Na has 4 or 5 O at 2.22–2.62 Å; Ta has 5 O at 1.85–1.98 Å; V has 4 O at 1.70–1.73 Å; Sb has 6 O at 2.01–2.08 Å.
By those neighbours, the Na polyhedra share corners and edges with one another and form a three-dimensional network; no two Ta share an anion; no two V share an anion; no two Sb share an anion. All the bonds between cations and anions together form a three-dimensional network.

A calculation below may use another cell or other axes, or relax the structure again.

## Thermal expansion and heat capacity of polymorph S5

The phonons here are calculated in the learned interatomic potential that was used for the structure search.

A harmonic crystal doesn't expand. A real one does because its frequencies change with strain, so that straining it can lower the phonons' free energy at the cost of some elastic energy. Two routes are taken. The first expands to first order about the static structure, which gives every direction. The second finds the least of the free energy over several volumes, which also gives the bulk modulus against temperature, but it keeps the static shape of the cell at each volume. Neither includes the change of frequency that the phonons' own amplitudes bring.

### Polymorph S5

The structure (Cm, 33 atoms) was taken from DFT and relaxed again in the learned potential, since phonons need a structure at rest in the forces that are used. Its volume went from 13.405 to 13.592 Å³ per atom, a change of 1.4%, and the furthest that an atom moved within the cell was 0.034 Å. The conventional cell is then a = 16.669, b = 9.787 and c = 5.722 Å, with α = 90.0°, β = 106.1° and γ = 90.0°.

The force constants come from moving each of the 33 atoms of the primitive cell by ±0.02 Å along three axes, in a supercell of 396 atoms whose shortest repeat is 19.3 Å. On a mesh of 10×6×6 wave vectors, which avoids Γ, the frequencies reach 26.40 THz and average 9.26 THz. As interpolated, the lowest is imaginary, at 0.41i THz, and the 0.06% of the modes that are imaginary or under 0.1 THz are left out of every sum.

The softest interpolated modes were calculated again in supercells that hold their wave vectors, which are given in the conventional cell's reciprocal axes.

| q | Atoms in the supercell | Lowest mode as interpolated (THz) | Calculated directly (THz) |
| --- | --- | --- | --- |
| (0, 0, −1/2) | 66 | 0.53i | 0.35i |

The mesh's modes are spread as follows, per atom of the crystal. Each mode is divided among the elements by their shares of its kinetic energy.

| Frequency (THz) | All | O | Na | V | Sb | Ta |
| --- | --- | --- | --- | --- | --- | --- |
| 0.00 to 0.88 | 0.0126 | 0.0079 | 0.0022 | 0.0010 | 0.0005 | 0.0011 |
| 0.88 to 1.76 | 0.0399 | 0.0195 | 0.0094 | 0.0029 | 0.0029 | 0.0053 |
| 1.76 to 2.64 | 0.0855 | 0.0233 | 0.0263 | 0.0033 | 0.0074 | 0.0252 |
| 2.64 to 3.52 | 0.1256 | 0.0388 | 0.0495 | 0.0093 | 0.0110 | 0.0169 |
| 3.52 to 4.40 | 0.2077 | 0.0499 | 0.1247 | 0.0125 | 0.0121 | 0.0085 |
| 4.40 to 5.28 | 0.2551 | 0.0394 | 0.1927 | 0.0063 | 0.0110 | 0.0057 |
| 5.28 to 6.16 | 0.2806 | 0.0397 | 0.2250 | 0.0033 | 0.0081 | 0.0046 |
| 6.16 to 7.04 | 0.2670 | 0.0486 | 0.2086 | 0.0026 | 0.0048 | 0.0023 |
| 7.04 to 7.92 | 0.2589 | 0.0509 | 0.2013 | 0.0016 | 0.0025 | 0.0026 |
| 7.92 to 8.80 | 0.1875 | 0.0369 | 0.1446 | 0.0007 | 0.0034 | 0.0020 |
| 8.80 to 9.68 | 0.1754 | 0.0621 | 0.1047 | 0.0006 | 0.0069 | 0.0011 |
| 9.68 to 10.56 | 0.1098 | 0.0851 | 0.0189 | 0.0024 | 0.0010 | 0.0023 |
| 10.56 to 11.44 | 0.1429 | 0.1202 | 0.0147 | 0.0052 | 0.0008 | 0.0021 |
| 11.44 to 12.32 | 0.1621 | 0.1319 | 0.0177 | 0.0064 | 0.0035 | 0.0026 |
| 12.32 to 13.20 | 0.0648 | 0.0551 | 0.0045 | 0.0013 | 0.0031 | 0.0007 |
| 13.20 to 14.08 | 0.1364 | 0.1227 | 0.0093 | 0.0003 | 0.0039 | 0.0002 |
| 14.08 to 14.96 | 0.0867 | 0.0805 | 0.0042 | 0.0001 | 0.0017 | 0.0003 |
| 14.96 to 15.84 | 0.0620 | 0.0585 | 0.0013 | 0.0000 | 0.0013 | 0.0007 |
| 15.84 to 16.72 | 0.0404 | 0.0376 | 0.0006 | 0.0001 | 0.0010 | 0.0011 |
| 16.72 to 17.60 | 0.0697 | 0.0633 | 0.0012 | 0.0003 | 0.0028 | 0.0021 |
| 17.60 to 18.49 | 0.0155 | 0.0136 | 0.0004 | 0.0001 | 0.0008 | 0.0006 |
| 18.49 to 19.37 | 0.0303 | 0.0291 | 0.0008 | 0.0000 | 0.0003 | 0.0001 |
| 19.37 to 20.25 | 0.0003 | 0.0003 | 0.0000 | 0.0000 | 0.0000 | 0.0000 |
| 20.25 to 21.13 | 0.0300 | 0.0280 | 0.0003 | 0.0002 | 0.0001 | 0.0014 |
| 23.77 to 24.65 | 0.0875 | 0.0712 | 0.0004 | 0.0151 | 0.0000 | 0.0009 |
| 24.65 to 25.53 | 0.0337 | 0.0253 | 0.0002 | 0.0079 | 0.0000 | 0.0002 |
| 25.53 to 26.41 | 0.0303 | 0.0228 | 0.0001 | 0.0073 | 0.0000 | 0.0001 |

#### Heat capacity and entropy

With x = hν/kT, a mode adds k·x²eˣ/(eˣ − 1)² to the heat capacity, k[x/(eˣ − 1) − ln(1 − e⁻ˣ)] to the entropy, and hν/2 + kT ln(1 − e⁻ˣ) to the free energy. These are averaged over the mesh, and given per atom. The mean square frequency is 115.90 THz², which corresponds to a Debye temperature of (h/k)·√(5⟨ν²⟩/3) = 667 K.

| T (K) | Free energy (meV) | Energy (meV) | Entropy (k) | Cv (k) | Cv (J/(g K)) |
| --- | --- | --- | --- | --- | --- |
| 0 | 57.45 | 57.45 | 0.0000 | 0.0000 | 0.0000 |
| 30 | 57.41 | 57.54 | 0.0526 | 0.1192 | 0.0349 |
| 40 | 57.34 | 57.69 | 0.1010 | 0.2285 | 0.0668 |
| 50 | 57.23 | 57.94 | 0.1663 | 0.3650 | 0.1067 |
| 75 | 56.64 | 59.14 | 0.3863 | 0.7489 | 0.2189 |
| 100 | 55.53 | 61.15 | 0.6524 | 1.1105 | 0.3247 |
| 125 | 53.82 | 63.88 | 0.9342 | 1.4167 | 0.4142 |
| 150 | 51.50 | 67.22 | 1.2154 | 1.6673 | 0.4875 |
| 200 | 45.10 | 75.25 | 1.7492 | 2.0354 | 0.5951 |
| 250 | 36.51 | 84.58 | 2.2315 | 2.2804 | 0.6667 |
| 300 | 25.95 | 94.79 | 2.6630 | 2.4479 | 0.7157 |
| 350 | 13.62 | 105.60 | 3.0497 | 2.5657 | 0.7501 |
| 400 | −0.28 | 116.85 | 3.3981 | 2.6510 | 0.7751 |
| 450 | −15.61 | 128.42 | 3.7142 | 2.7143 | 0.7936 |
| 500 | −32.25 | 140.22 | 4.0028 | 2.7622 | 0.8076 |
| 600 | −69.00 | 164.33 | 4.5127 | 2.8285 | 0.8269 |
| 700 | −109.82 | 188.90 | 4.9521 | 2.8707 | 0.8393 |
| 800 | −154.19 | 213.77 | 5.3374 | 2.8992 | 0.8476 |
| 900 | −201.69 | 238.84 | 5.6801 | 2.9192 | 0.8535 |
| 1000 | −251.99 | 264.06 | 5.9885 | 2.9337 | 0.8577 |

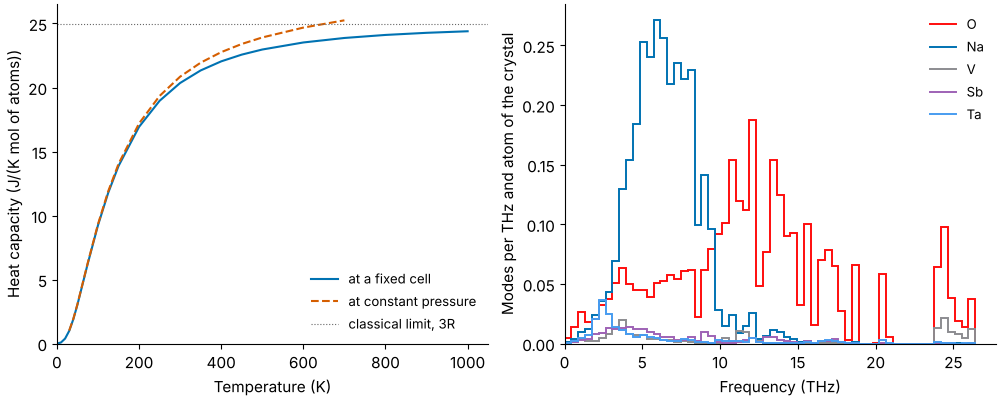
The lattice's heat capacity in S5 (left), and the density of the phonons from which it comes, divided among the elements by their shares of each mode's kinetic energy (right). The curve at constant pressure ends before the strain from warming passes 1.7% in the mean or 3% in one direction.

#### Stiffness

The cell was strained by ±0.6% in each of the six Voigt directions, with shears as engineering strains, and its atoms were relaxed each time. x, y and z are the Cartesian axes in which the conventional cell's unit vectors are a = (−1.000, 0.000, 0.000), b = (0.000, 1.000, 0.000), c = (0.277, 0.000, −0.961). Stresses are in GPa, and positive in tension.

| Strain | xx | yy | zz | yz | xz | xy | Energy (meV/atom) | Largest shift (Å) |
| --- | --- | --- | --- | --- | --- | --- | --- | --- |
| +xx | 0.609 | 0.187 | 0.176 | 0.000 | 0.002 | 0.000 | 0.157 | 0.040 |
| −xx | −0.634 | −0.204 | −0.187 | 0.000 | 0.005 | 0.000 | 0.162 | 0.038 |
| +yy | 0.188 | 0.651 | 0.214 | 0.000 | 0.023 | 0.000 | 0.168 | 0.028 |
| −yy | −0.208 | −0.677 | −0.221 | 0.000 | −0.020 | 0.000 | 0.172 | 0.027 |
| +zz | 0.181 | 0.212 | 0.589 | 0.000 | −0.051 | 0.000 | 0.152 | 0.016 |
| −zz | −0.184 | −0.222 | −0.611 | 0.000 | 0.048 | 0.000 | 0.155 | 0.018 |
| +yz | 0.000 | 0.000 | 0.000 | 0.222 | 0.001 | 0.010 | 0.056 | 0.007 |
| −yz | −0.001 | 0.000 | 0.000 | −0.222 | 0.001 | −0.010 | 0.056 | 0.007 |
| +xz | −0.003 | 0.020 | −0.050 | 0.000 | 0.190 | 0.000 | 0.049 | 0.011 |
| −xz | 0.004 | −0.024 | 0.050 | 0.000 | −0.194 | 0.000 | 0.050 | 0.009 |
| +xy | −0.007 | −0.007 | −0.003 | 0.011 | 0.001 | 0.183 | 0.047 | 0.012 |
| −xy | −0.007 | −0.006 | −0.003 | −0.011 | 0.001 | −0.183 | 0.046 | 0.012 |

Each column of the stiffness is the difference between two such stresses over 0.012. So C₁₁ = (0.609 − (−0.634))/0.012 = 103.6 GPa. Making the matrix symmetric and giving it the relaxed structure's symmetry changes no entry by more than 0.2 GPa.

| C (GPa) | xx | yy | zz | yz | xz | xy |
| --- | --- | --- | --- | --- | --- | --- |
| xx | 103.6 | 32.8 | 30.3 | 0.0 | −0.4 | 0.0 |
| yy | 32.8 | 110.7 | 36.2 | 0.0 | 3.6 | 0.0 |
| zz | 30.3 | 36.2 | 99.9 | 0.0 | −8.3 | 0.0 |
| yz | 0.0 | 0.0 | 0.0 | 37.1 | 0.0 | 1.8 |
| xz | −0.4 | 3.6 | −8.3 | 0.0 | 32.0 | 0.0 |
| xy | 0.0 | 0.0 | 0.0 | 1.8 | 0.0 | 30.5 |

Its least eigenvalue is 30.0 GPa, so it resists every strain. Its inverse is the compliance S, and one over the sum of S's upper left nine entries is the static bulk modulus under even pressure, 56.7 GPa.

#### Grüneisen parameters

The force constants were calculated again in each of the twelve strained cells. A mode with eigenvector e and angular frequency ω then has γᵢ = −⟨e|∂D/∂εᵢ|e⟩/(2ω²) = −∂ln ω/∂εᵢ, where D is the dynamical matrix, and its volume parameter is the mean of γ along x, y and z. The optical modes at Γ are these. Each tensor is given the relaxed structure's symmetry, since a supercell can have less. Modes within 0.005 THz share their mean. No separate long-range electric term is added to the phonons, so the splitting of longitudinal from transverse optical modes is missing at Γ and rough near it.

| Mode | THz | Mostly | γ xx | γ yy | γ zz | γ volume |
| --- | --- | --- | --- | --- | --- | --- |
| 4 | 1.61 | O 79% | −2.76 | 6.65 | −8.96 | −1.69 |
| 5 | 2.59 | O 48% | 0.87 | −0.29 | 9.69 | 3.42 |
| 6 | 2.82 | Ta 32% | 1.85 | 2.30 | 1.23 | 1.79 |
| 7 | 2.94 | Na 48% | 1.80 | 2.79 | 0.99 | 1.86 |
| 8 | 3.02 | O 28% | 0.57 | 0.79 | 1.04 | 0.80 |
| 9 | 3.21 | Na 33% | 1.72 | 1.09 | 1.23 | 1.35 |
| 10 | 3.26 | Na 64% | 2.30 | 0.88 | 3.55 | 2.24 |
| 11 | 3.67 | Na 56% | 0.71 | 0.70 | 1.40 | 0.94 |
| 12 | 3.96 | Na 68% | 2.25 | 2.13 | 1.24 | 1.87 |
| 13 | 4.02 | O 37% | 1.76 | 2.24 | 1.59 | 1.86 |
| 14 | 4.05 | Na 73% | 1.29 | 0.33 | 1.18 | 0.93 |
| 15 | 4.15 | Na 62% | 1.10 | 0.87 | 4.17 | 2.04 |
| 16 | 4.35 | Na 82% | 2.07 | 1.48 | 3.81 | 2.45 |
| 17 | 4.56 | Na 78% | 1.57 | 1.30 | 2.34 | 1.74 |
| 18 | 4.78 | Na 70% | 2.06 | 1.09 | 2.50 | 1.88 |
| 19 | 4.82 | Na 68% | 1.26 | 1.17 | 1.78 | 1.40 |
| 20 | 4.90 | Na 84% | 1.54 | 2.12 | 1.85 | 1.83 |
| 21 | 4.96 | Na 83% | 1.50 | 2.28 | 1.71 | 1.83 |
| 22 | 5.11 | Na 83% | 0.65 | 1.27 | 1.99 | 1.30 |
| 23 | 5.18 | Na 70% | 1.85 | 2.64 | 2.33 | 2.27 |
| 24 | 5.18 | Na 80% | 1.23 | 1.95 | 1.88 | 1.69 |
| 25 | 5.41 | Na 72% | 1.35 | 0.71 | 0.85 | 0.97 |
| 26 | 5.45 | Na 72% | 1.84 | 1.34 | 1.53 | 1.57 |
| 27 | 5.50 | Na 75% | 1.53 | 2.09 | 2.70 | 2.11 |
| 28 | 5.69 | Na 80% | 1.69 | 1.08 | 2.37 | 1.71 |
| 29 | 5.74 | Na 89% | 0.18 | 1.36 | 1.68 | 1.07 |
| 30 | 5.84 | Na 79% | 1.85 | 1.37 | 3.51 | 2.24 |
| 31 | 5.87 | Na 87% | 1.58 | 1.55 | 2.20 | 1.78 |
| 32 | 6.05 | Na 88% | 2.01 | 1.76 | 1.68 | 1.81 |
| 33 | 6.12 | Na 83% | 2.06 | 1.80 | 1.47 | 1.77 |
| 34 | 6.22 | Na 89% | 1.49 | 1.84 | 1.16 | 1.50 |
| 35 | 6.33 | Na 74% | 2.19 | 1.70 | 2.37 | 2.09 |
| 36 | 6.45 | Na 90% | 1.65 | 1.87 | 1.19 | 1.57 |
| 37 | 6.50 | Na 51% | 1.45 | 1.96 | 2.58 | 2.00 |
| 38 | 6.72 | Na 81% | 0.34 | 1.85 | 1.78 | 1.32 |
| 39 | 6.81 | Na 73% | 1.38 | 1.04 | 1.36 | 1.26 |
| 40 | 6.89 | Na 80% | 1.48 | 1.66 | 1.15 | 1.43 |
| 41 | 7.05 | Na 71% | 1.69 | 1.11 | 1.70 | 1.50 |
| 42 | 7.07 | Na 90% | 1.33 | 1.39 | 1.72 | 1.48 |
| 43 | 7.18 | Na 74% | 1.35 | 1.64 | 1.33 | 1.44 |
| 44 | 7.20 | Na 76% | 1.23 | 1.51 | 1.46 | 1.40 |
| 45 | 7.39 | Na 84% | 1.45 | 1.46 | 1.77 | 1.56 |
| 46 | 7.41 | Na 91% | 0.26 | 1.24 | 1.57 | 1.02 |
| 47 | 7.59 | Na 79% | 1.12 | 1.21 | 1.23 | 1.19 |
| 48 | 7.69 | Na 89% | 0.83 | 1.23 | 1.35 | 1.14 |
| 49 | 7.91 | Na 62% | 1.56 | 1.84 | 1.26 | 1.55 |
| 50 | 7.95 | Na 61% | 0.88 | 1.09 | 1.46 | 1.14 |
| 51 | 7.99 | Na 65% | 1.57 | 1.48 | 1.35 | 1.47 |
| 52 | 8.03 | Na 84% | 0.64 | 1.35 | 1.40 | 1.13 |
| 53 | 8.11 | Na 88% | 1.01 | 1.39 | 1.43 | 1.28 |
| 54 | 8.14 | Na 87% | 0.96 | 1.35 | 1.35 | 1.22 |
| 55 | 8.38 | Na 86% | 1.20 | 1.12 | 1.50 | 1.28 |
| 56 | 8.38 | Na 64% | 1.20 | 1.12 | 1.50 | 1.28 |
| 57 | 8.54 | Na 88% | 1.41 | 1.31 | 0.98 | 1.23 |
| 58 | 8.83 | Na 67% | 1.80 | 1.91 | 1.05 | 1.59 |
| 59 | 8.95 | Na 63% | 1.13 | 1.10 | 1.07 | 1.10 |
| 60 | 9.16 | Na 78% | 1.80 | 1.65 | 0.74 | 1.40 |
| 61 | 9.30 | O 58% | 0.83 | 1.24 | 2.02 | 1.36 |
| 62 | 9.52 | O 75% | 1.57 | 1.63 | 1.05 | 1.42 |
| 63 | 9.60 | Na 68% | 0.56 | 0.79 | 1.77 | 1.04 |
| 64 | 9.85 | O 83% | 0.82 | 0.45 | 0.91 | 0.73 |
| 65 | 9.90 | O 88% | 0.27 | 0.53 | 2.45 | 1.08 |
| 66 | 10.26 | O 77% | 0.77 | 0.67 | 0.04 | 0.50 |
| 67 | 10.48 | O 93% | 0.99 | 0.93 | 1.21 | 1.04 |
| 68 | 10.65 | O 83% | 1.26 | 1.06 | 0.95 | 1.09 |
| 69 | 10.87 | O 87% | 1.24 | 1.47 | 1.00 | 1.23 |
| 70 | 11.31 | O 79% | 0.56 | 0.95 | 0.81 | 0.77 |
| 71 | 11.35 | O 82% | 1.14 | 0.66 | 0.67 | 0.82 |
| 72 | 11.48 | O 83% | 0.76 | 0.89 | 0.81 | 0.82 |
| 73 | 11.71 | O 79% | 0.38 | 0.49 | 0.83 | 0.57 |
| 74 | 12.00 | O 82% | 1.37 | 0.92 | 0.47 | 0.92 |
| 75 | 12.08 | O 84% | 1.49 | 1.32 | 0.69 | 1.17 |
| 76 | 12.11 | O 80% | 0.99 | 1.32 | 0.41 | 0.91 |
| 77 | 12.19 | O 83% | 0.91 | 1.01 | 0.57 | 0.83 |
| 78 | 12.41 | O 79% | 0.90 | 1.01 | 0.49 | 0.80 |
| 79 | 13.22 | O 89% | 0.88 | 0.69 | 0.73 | 0.77 |
| 80 | 13.36 | O 92% | 1.87 | 1.07 | 0.36 | 1.10 |
| 81 | 13.47 | O 86% | 0.61 | 0.88 | 0.53 | 0.68 |
| 82 | 13.63 | O 92% | 0.69 | 0.99 | 0.67 | 0.78 |
| 83 | 13.86 | O 91% | 1.18 | 1.16 | 0.60 | 0.98 |
| 84 | 14.03 | O 92% | 0.90 | 0.84 | 0.58 | 0.77 |
| 85 | 14.56 | O 94% | 0.63 | 0.80 | 0.31 | 0.58 |
| 86 | 14.65 | O 95% | 1.36 | 0.99 | 0.54 | 0.96 |
| 87 | 15.45 | O 96% | 0.93 | 1.03 | 0.82 | 0.92 |
| 88 | 15.56 | O 96% | 1.04 | 1.00 | 0.64 | 0.89 |
| 89 | 16.21 | O 92% | 0.41 | 0.90 | 0.85 | 0.72 |
| 90 | 16.82 | O 88% | 0.62 | 0.83 | 0.43 | 0.63 |
| 91 | 16.95 | O 96% | 0.63 | 0.94 | 0.28 | 0.62 |
| 92 | 17.39 | O 89% | 0.49 | 0.60 | 1.31 | 0.80 |
| 93 | 18.50 | O 97% | 0.86 | 0.73 | 0.79 | 0.79 |
| 94 | 20.24 | O 93% | 0.30 | 0.67 | 0.34 | 0.44 |
| 95 | 23.96 | O 89% | 0.18 | 0.34 | 0.69 | 0.40 |
| 96 | 24.09 | O 68% | 0.23 | 0.39 | 0.37 | 0.33 |
| 97 | 24.39 | O 66% | 0.44 | 0.70 | 0.34 | 0.49 |
| 98 | 24.49 | O 94% | 0.20 | 0.57 | 0.35 | 0.37 |
| 99 | 25.96 | O 76% | 1.06 | 0.04 | 0.46 | 0.52 |

Over the whole mesh, with the branches numbered by frequency at each wave vector:

| Branch | Range (THz) | Mean γ | Its standard deviation | Heat capacity at 300 K (k) | Mostly |
| --- | --- | --- | --- | --- | --- |
| 1 | 0.41i to 1.45 | −18.28 | 47.82 | 0.943 | O 65% |
| 2 | 0.39 to 2.34 | 1.36 | 1.05 | 0.993 | Na 31% |
| 3 | 0.67 to 2.53 | 0.85 | 0.72 | 0.992 | O 31% |
| 4 | 1.61 to 2.89 | 1.31 | 0.72 | 0.988 | Ta 32% |
| 5 | 2.19 to 3.19 | 1.70 | 0.61 | 0.985 | Na 35% |
| 6 | 2.39 to 3.35 | 1.47 | 0.36 | 0.982 | Na 31% |
| 7 | 2.62 to 3.43 | 1.62 | 0.36 | 0.980 | Na 38% |
| 8 | 2.88 to 3.56 | 1.62 | 0.43 | 0.978 | Na 43% |
| 9 | 3.09 to 3.67 | 1.46 | 0.32 | 0.975 | Na 50% |
| 10 | 3.30 to 3.79 | 1.54 | 0.36 | 0.973 | Na 56% |
| 11 | 3.58 to 3.88 | 1.55 | 0.33 | 0.971 | Na 56% |
| 12 | 3.74 to 3.96 | 1.65 | 0.29 | 0.969 | Na 52% |
| 13 | 3.89 to 4.09 | 1.56 | 0.23 | 0.967 | Na 59% |
| 14 | 4.00 to 4.22 | 1.54 | 0.20 | 0.965 | Na 66% |
| 15 | 4.05 to 4.31 | 1.63 | 0.24 | 0.963 | Na 69% |
| 16 | 4.26 to 4.58 | 1.79 | 0.36 | 0.960 | Na 68% |
| 17 | 4.40 to 4.70 | 1.65 | 0.32 | 0.957 | Na 69% |
| 18 | 4.52 to 4.78 | 1.58 | 0.31 | 0.955 | Na 74% |
| 19 | 4.63 to 4.88 | 1.58 | 0.21 | 0.953 | Na 75% |
| 20 | 4.70 to 4.99 | 1.58 | 0.19 | 0.951 | Na 77% |
| 21 | 4.74 to 5.08 | 1.64 | 0.19 | 0.949 | Na 79% |
| 22 | 4.88 to 5.14 | 1.60 | 0.19 | 0.948 | Na 76% |
| 23 | 4.97 to 5.26 | 1.65 | 0.19 | 0.946 | Na 79% |
| 24 | 4.98 to 5.36 | 1.67 | 0.16 | 0.944 | Na 79% |
| 25 | 5.16 to 5.48 | 1.64 | 0.18 | 0.941 | Na 80% |
| 26 | 5.31 to 5.53 | 1.70 | 0.19 | 0.939 | Na 80% |
| 27 | 5.44 to 5.66 | 1.61 | 0.21 | 0.937 | Na 81% |
| 28 | 5.50 to 5.81 | 1.62 | 0.20 | 0.935 | Na 80% |
| 29 | 5.60 to 5.83 | 1.55 | 0.19 | 0.933 | Na 81% |
| 30 | 5.70 to 5.91 | 1.54 | 0.20 | 0.931 | Na 80% |
| 31 | 5.80 to 5.98 | 1.55 | 0.18 | 0.929 | Na 79% |
| 32 | 5.94 to 6.16 | 1.62 | 0.23 | 0.926 | Na 80% |
| 33 | 5.99 to 6.25 | 1.59 | 0.18 | 0.924 | Na 80% |
| 34 | 6.10 to 6.27 | 1.65 | 0.21 | 0.922 | Na 81% |
| 35 | 6.14 to 6.35 | 1.61 | 0.21 | 0.920 | Na 81% |
| 36 | 6.25 to 6.45 | 1.67 | 0.21 | 0.918 | Na 80% |
| 37 | 6.32 to 6.54 | 1.66 | 0.19 | 0.916 | Na 78% |
| 38 | 6.42 to 6.72 | 1.53 | 0.17 | 0.913 | Na 79% |
| 39 | 6.52 to 6.83 | 1.46 | 0.17 | 0.910 | Na 77% |
| 40 | 6.67 to 6.93 | 1.55 | 0.21 | 0.907 | Na 74% |
| 41 | 6.73 to 7.04 | 1.59 | 0.16 | 0.905 | Na 75% |
| 42 | 6.84 to 7.15 | 1.49 | 0.14 | 0.902 | Na 80% |
| 43 | 6.95 to 7.24 | 1.51 | 0.15 | 0.900 | Na 78% |
| 44 | 7.05 to 7.34 | 1.48 | 0.17 | 0.897 | Na 80% |
| 45 | 7.12 to 7.39 | 1.54 | 0.19 | 0.895 | Na 79% |
| 46 | 7.24 to 7.48 | 1.41 | 0.20 | 0.892 | Na 81% |
| 47 | 7.35 to 7.62 | 1.44 | 0.17 | 0.888 | Na 77% |
| 48 | 7.45 to 7.72 | 1.49 | 0.23 | 0.885 | Na 74% |
| 49 | 7.56 to 7.84 | 1.41 | 0.17 | 0.883 | Na 74% |
| 50 | 7.63 to 7.95 | 1.29 | 0.17 | 0.880 | Na 77% |
| 51 | 7.77 to 8.00 | 1.25 | 0.10 | 0.877 | Na 80% |
| 52 | 7.91 to 8.07 | 1.27 | 0.09 | 0.874 | Na 75% |
| 53 | 8.02 to 8.21 | 1.29 | 0.10 | 0.871 | Na 77% |
| 54 | 8.12 to 8.27 | 1.34 | 0.08 | 0.868 | Na 74% |
| 55 | 8.18 to 8.41 | 1.22 | 0.08 | 0.865 | Na 78% |
| 56 | 8.33 to 8.53 | 1.28 | 0.08 | 0.861 | Na 79% |
| 57 | 8.56 to 8.85 | 1.23 | 0.05 | 0.852 | Na 79% |
| 58 | 8.83 to 9.00 | 1.26 | 0.10 | 0.846 | Na 67% |
| 59 | 8.93 to 9.14 | 1.23 | 0.06 | 0.842 | Na 65% |
| 60 | 9.12 to 9.30 | 1.30 | 0.07 | 0.837 | Na 63% |
| 61 | 9.21 to 9.37 | 1.33 | 0.08 | 0.834 | Na 63% |
| 62 | 9.43 to 9.56 | 1.42 | 0.06 | 0.828 | O 59% |
| 63 | 9.53 to 9.74 | 1.26 | 0.11 | 0.823 | Na 56% |
| 64 | 9.86 to 10.03 | 1.12 | 0.12 | 0.814 | O 81% |
| 65 | 9.90 to 10.44 | 0.75 | 0.14 | 0.806 | O 80% |
| 66 | 10.25 to 10.59 | 0.65 | 0.19 | 0.798 | O 80% |
| 67 | 10.38 to 10.74 | 0.98 | 0.12 | 0.792 | O 89% |
| 68 | 10.65 to 10.80 | 1.30 | 0.13 | 0.786 | O 80% |
| 69 | 10.81 to 11.07 | 1.03 | 0.15 | 0.780 | O 87% |
| 70 | 11.02 to 11.37 | 0.84 | 0.08 | 0.772 | O 85% |
| 71 | 11.33 to 11.45 | 0.71 | 0.06 | 0.764 | O 82% |
| 72 | 11.44 to 11.70 | 0.73 | 0.11 | 0.758 | O 80% |
| 73 | 11.65 to 11.93 | 0.85 | 0.19 | 0.750 | O 80% |
| 74 | 11.87 to 12.04 | 0.96 | 0.10 | 0.745 | O 83% |
| 75 | 11.97 to 12.20 | 1.00 | 0.11 | 0.739 | O 81% |
| 76 | 12.03 to 12.31 | 0.91 | 0.07 | 0.735 | O 83% |
| 77 | 12.10 to 12.50 | 0.80 | 0.04 | 0.730 | O 84% |
| 78 | 12.42 to 13.11 | 0.75 | 0.07 | 0.709 | O 85% |
| 79 | 13.07 to 13.28 | 0.85 | 0.06 | 0.699 | O 88% |
| 80 | 13.28 to 13.54 | 0.80 | 0.08 | 0.691 | O 89% |
| 81 | 13.43 to 13.72 | 0.85 | 0.06 | 0.685 | O 92% |
| 82 | 13.61 to 13.90 | 0.86 | 0.05 | 0.679 | O 90% |
| 83 | 13.86 to 14.19 | 0.86 | 0.05 | 0.669 | O 90% |
| 84 | 14.04 to 14.41 | 0.80 | 0.03 | 0.662 | O 90% |
| 85 | 14.40 to 14.62 | 0.66 | 0.03 | 0.649 | O 95% |
| 86 | 14.64 to 15.17 | 0.87 | 0.04 | 0.637 | O 94% |
| 87 | 15.26 to 15.58 | 0.87 | 0.02 | 0.616 | O 95% |
| 88 | 15.46 to 15.97 | 0.89 | 0.02 | 0.607 | O 94% |
| 89 | 16.17 to 16.63 | 0.73 | 0.04 | 0.578 | O 93% |
| 90 | 16.50 to 17.01 | 0.68 | 0.04 | 0.566 | O 92% |
| 91 | 16.94 to 17.44 | 0.65 | 0.07 | 0.552 | O 91% |
| 92 | 17.33 to 18.18 | 0.71 | 0.06 | 0.535 | O 88% |
| 93 | 18.49 to 18.80 | 0.78 | 0.01 | 0.500 | O 96% |
| 94 | 20.24 to 20.78 | 0.42 | 0.01 | 0.438 | O 94% |
| 95 | 23.96 to 24.31 | 0.42 | 0.03 | 0.329 | O 84% |
| 96 | 24.13 to 24.47 | 0.44 | 0.04 | 0.322 | O 76% |
| 97 | 24.39 to 24.72 | 0.40 | 0.05 | 0.315 | O 85% |
| 98 | 24.50 to 25.52 | 0.36 | 0.07 | 0.305 | O 74% |
| 99 | 25.87 to 26.40 | 0.53 | 0.01 | 0.277 | O 75% |

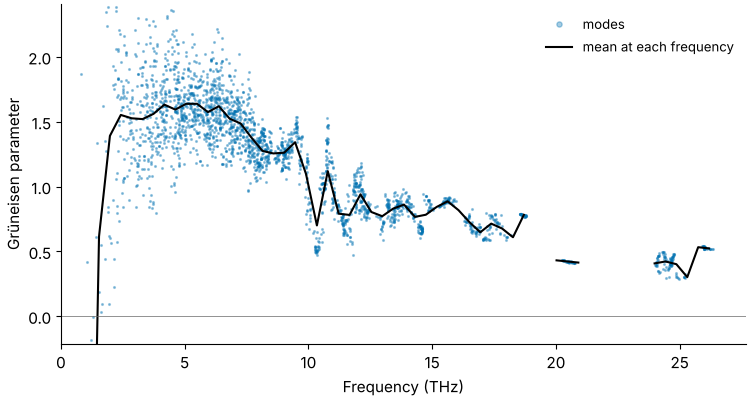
The volume Grüneisen parameters of 2,500 modes of S5 picked at random from the mesh, of which 28 lie outside the plot. A positive one softens as the crystal swells. Modes with a negative one hold 1.3% of the heat capacity at 300 K.

#### Expansion to first order

Warming at a fixed cell builds up a thermal pressure, positive in compression, whose slope with temperature is Σ c·γᵢ/V over the modes, where c is a mode's heat capacity. Letting the cell yield turns that into α = S·Σ c·γ/V. At 300 K, Cv = 2.4479 k per atom and V = 13.592 Å³ per atom, so Cv/V = 2.4865 MPa/K.

| Direction | γ, weighted by heat capacity | Thermal pressure's slope (MPa/K) | α (10⁻⁶/K) |
| --- | --- | --- | --- |
| xx | 0.614 | 1.527 | 1.30 |
| yy | 1.847 | 4.592 | 41.30 |
| zz | 0.718 | 1.785 | 1.05 |
| yz | 0.000 | 0.000 | 0.00 |
| xz | −0.169 | −0.420 | −17.44 |
| xy | 0.000 | 0.000 | 0.00 |

The first three add up to a volume coefficient of 43.6×10⁻⁶/K, and the shears are engineering strains. The tensor's principal values are −7.5, 9.9, 41.3×10⁻⁶/K. Zero-point motion alone swells the static cell by 1.20% in volume. The heat capacity at constant pressure adds T·V·α·C·α, which is 0.0593 k per atom at 300 K.

| T (K) | γ = αBV/Cv | α along a (10⁻⁶/K) | along b | along c | α volume | Volume over the static one (%) | Cp (J/(K mol of atoms)) |
| --- | --- | --- | --- | --- | --- | --- | --- |
| 30 | −4.457 | −13.28 | 24.20 | −14.87 | −9.52 | 1.180 | 1.012 |
| 40 | −1.691 | −13.01 | 25.76 | −14.03 | −6.93 | 1.172 | 1.928 |
| 50 | −0.509 | −12.30 | 27.07 | −12.58 | −3.33 | 1.167 | 3.071 |
| 75 | 0.510 | −9.82 | 30.07 | −8.33 | 6.84 | 1.171 | 6.282 |
| 100 | 0.799 | −7.36 | 32.65 | −4.63 | 15.90 | 1.200 | 9.316 |
| 125 | 0.908 | −5.28 | 34.76 | −1.81 | 23.05 | 1.249 | 11.900 |
| 150 | 0.955 | −3.60 | 36.43 | 0.28 | 28.55 | 1.314 | 14.028 |
| 200 | 0.988 | −1.21 | 38.81 | 3.02 | 36.05 | 1.477 | 17.192 |
| 250 | 0.995 | 0.30 | 40.31 | 4.66 | 40.66 | 1.670 | 19.340 |
| 300 | 0.995 | 1.30 | 41.30 | 5.70 | 43.65 | 1.881 | 20.846 |
| 350 | 0.993 | 1.98 | 41.98 | 6.40 | 45.66 | 2.105 | 21.940 |
| 400 | 0.991 | 2.46 | 42.45 | 6.88 | 47.08 | 2.337 | 22.761 |
| 450 | 0.989 | 2.81 | 42.80 | 7.23 | 48.11 | 2.575 | 23.399 |
| 500 | 0.987 | 3.07 | 43.06 | 7.49 | 48.88 | 2.817 | 23.909 |
| 600 | 0.985 | 3.43 | 43.41 | 7.85 | 49.92 | 3.312 | 24.679 |
| 700 | 0.983 | 3.66 | 43.63 | 8.07 | 50.58 | 3.814 | 25.246 |

Under 30 K the mesh is too coarse for the few modes that count. By 800 K the strain from warming has passed 1.7% in the mean or 3% in one direction, and a theory of first order gives no value.

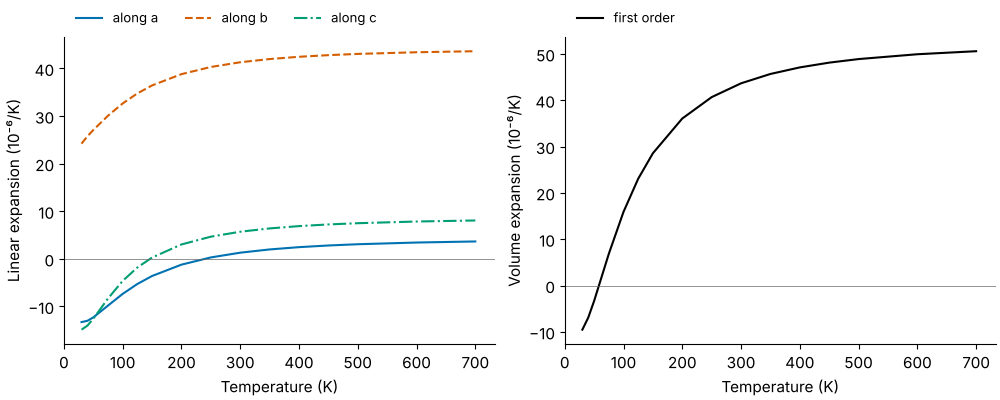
The coefficients of thermal expansion of S5, along the conventional cell's axes to first order (left) and of its volume (right). The first-order curves end before the strain from warming passes 1.7% in the mean or 3% in one direction.

#### The quasi-harmonic approximation over volume

At each of these volumes the cell's shape and the atoms were relaxed in the static potential, and the phonons were calculated again. Energies are in meV per atom, the static one being measured from the static minimum.

| Change (%) | Volume (Å³/atom) | Static energy | Static pressure (GPa) | Lowest mode (THz) | Mean (THz) | Phonons' free energy at 0 K | 300 K | 600 K | 900 K | In the fit |
| --- | --- | --- | --- | --- | --- | --- | --- | --- | --- | --- |
| −3.5 | 13.116 | −1.89 | 1.697 | 0.35 | 9.550 | 59.24 | 29.72 | −62.12 | −191.60 | no |
| −2.0 | 13.320 | 1.00 | 1.201 | 1.37i | 9.432 | 58.55 | 28.71 | −63.32 | −192.78 | no |
| −1.0 | 13.456 | 0.25 | 0.587 | 0.78i | 9.349 | 58.00 | 27.13 | −66.68 | −198.14 | no |
| 0.0 | 13.592 | 0.00 | 0.000 | 0.43i | 9.260 | 57.45 | 25.94 | −69.00 | −201.70 | no |
| 1.0 | 13.728 | 0.24 | −0.546 | 0.65i | 9.160 | 56.83 | 24.77 | −71.04 | −204.62 | no |
| 2.0 | 13.864 | 0.92 | −1.063 | 0.27 | 9.083 | 56.35 | 24.02 | −72.50 | −206.88 | no |
| 3.5 | 14.068 | 2.74 | −1.783 | 0.24 | 8.955 | 55.55 | 22.51 | −75.22 | −210.88 | no |
| 5.0 | 14.272 | 5.43 | −2.440 | 0.20 | 8.831 | 54.78 | 20.99 | −77.99 | −214.94 | no |
| 7.0 | 14.543 | 10.25 | −3.224 | 0.10 | 8.672 | 53.80 | 18.95 | −81.74 | −220.48 | no |
| 9.5 | 14.883 | 18.01 | −4.070 | 0.21i | 8.483 | 52.62 | 16.33 | −86.59 | −227.62 | no |

Modes that are imaginary or under 0.1 THz are left out of the sums, and take their entropy with them. So the fit uses the longest run of volumes round the static one in which a real lowest mode keeps a third of its frequency, the share that is left out changes by under 0.05%, the cell relaxed, and the results lie on smooth curves.

Fewer than five volumes remain, or the least free energy lies outside them even at 0 K, so this route gives no value.

#### Error bars

The first-order calculation was repeated with a supercell of 231 atoms, a mesh of 8×6×6 and strains of ±1.0%. Its lowest mode is 0.67i THz. At 300 K the two runs give the following.

| Run | α along a (10⁻⁶/K) | along b | along c | α volume | γ = αBV/Cv | Static B (GPa) | Cp (J/(K mol of atoms)) | Entropy (J/(K mol of atoms)) |
| --- | --- | --- | --- | --- | --- | --- | --- | --- |
| Main | 1.30 | 41.30 | 5.70 | 43.65 | 0.99 | 56.68 | 20.85 | 22.14 |
| Repeated | −8.03 | 31.34 | 11.84 | 36.68 | 0.83 | 56.37 | 20.69 | 22.12 |

| Value | Source | Arithmetic | Change |
| --- | --- | --- | --- |
| Volume expansion, first order (10⁻⁶/K) | supercell, mesh and strain | 36.68 − 43.65 | −6.97 |
| Grüneisen parameter, αBV/Cv | supercell, mesh and strain | 0.83 − 0.99 | −0.16 |
| Cp (J/(K mol of atoms)) | supercell, mesh and strain | 20.69 − 20.85 | −0.16 |
| Cp (J/(K mol of atoms)) | the expansion's bar | 2 × 6.97/58.74 × 0.49, which is Cp − Cv; 58.74 is the sum of the principal expansions without their signs | 0.12 |
| Vibrational entropy (J/(K mol of atoms)) | supercell, mesh and strain | 22.12 − 22.14 | −0.02 |
| Static bulk modulus (GPa) | supercell, mesh and strain | 56.37 − 56.68 | −0.31 |

A value's bar is the root of the sum of the squares of its changes, and at least one in the last place that is printed.

### The polymorph's values

| At 300 K | Value | Error bar | The bar covers |
| --- | --- | --- | --- |
| Volume expansion, first order (10⁻⁶/K) | 43.6 | ±7.0 | supercell, mesh and strain |
| Grüneisen parameter, αBV/Cv | 0.99 | ±0.16 | supercell, mesh and strain |
| Cp (J/(K mol of atoms)) | 20.85 | ±0.20 | supercell, mesh and strain; the expansion's bar |
| Vibrational entropy (J/(K mol of atoms)) | 22.14 | ±0.02 | supercell, mesh and strain |
| Static bulk modulus (GPa) | 56.7 | ±0.3 | supercell, mesh and strain |
| Cp (J/(g K)) | 0.733 | ±0.007 | supercell, mesh and strain; the expansion's bar |
| Debye temperature of the hot limit, from the mean square frequency (K) | 667 | not calculated | nothing |

The linear expansion of S5 at 300 K, to first order and in 10⁻⁶/K, is:

| Run | Along a | Along b | Along c | Least principal value | Middle | Greatest |
| --- | --- | --- | --- | --- | --- | --- |
| Main | 1.3 | 41.3 | 5.7 | −7.5 | 9.9 | 41.3 |
| Repeated with other settings | −8.0 | 31.3 | 11.8 | −8.0 | 13.4 | 31.3 |

As a test, six supercells were drawn from the harmonic phonons' own distribution of displacements, with zero-point motion. This is the rms force that the harmonic constants miss in them, as a share of the whole, at the first of 100, 300 and 600 K where it passes 40%. A large share need not shift an element's mean frequency much.

| T (K) | All atoms of S5 | O | Na | V | Sb | Ta |
| --- | --- | --- | --- | --- | --- | --- |
| 300 | 35% | 41% | 32% | 27% | 16% | 17% |
| 600 | 56% | 60% | 66% | 38% | 24% | 23% |

No bar covers anharmonicity beyond the quasi-harmonic level or the functional's error. For S5 the route over volume gave too little to compare with, so the expansion's bar lacks the two theories' difference, which may be its largest part. With the force constants interpolated between the supercell's own wave vectors, S5 has imaginary modes down to 0.53i THz, which are left out of any sum that meets them. At q = (0, 0, −1/2) in the conventional cell's reciprocal axes, interpolation gives 0.53i THz, and a supercell that holds that wave vector gives 0.35i THz. So the structure may distort when cold, and values that hang on the lowest modes are unsure. In S5 56% of the rms force at 600 K isn't harmonic, so its values at that temperature and above are rough. For O in S5 41% of the rms force isn't harmonic at 300 K, so that element's motion is rough from there. No separate long-range electric term is added to the phonons, so the splitting of longitudinal from transverse optical modes is missing at Γ and rough near it. Values above room temperature assume that the phase survives.

## Powder patterns and thermal motion of polymorph S5

DFT here is VASP in r²SCAN+rVV10.

The phonons here are calculated in the learned interatomic potential that was used for the structure search.

A powder pattern is how a laboratory would recognise the phase. The lines' places follow from the cell by Bragg's law, λ = 2d sin θ, and their strengths from the structure factor F = Σ f·exp(−2π² g·U·g)·exp(2πi g·r), summed over the atoms. Here g is the reciprocal vector of length 1/d, r an atom's place, U its tensor of mean square displacements, and f its scattering strength. For X-rays f starts at the atomic number and falls with sin θ/λ, and for neutrons it's a fixed length, which doesn't grow with the atomic number. Both come from standard tables for neutral, natural atoms. The wavelength is set to λ = 1.5406 Å (copper Kα₁) throughout.

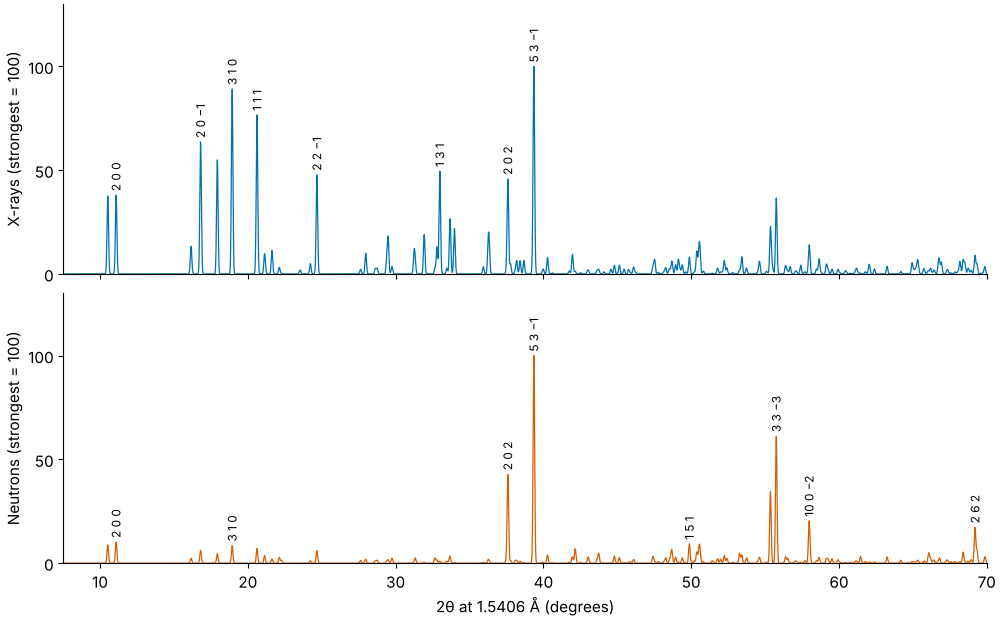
The calculated powder pattern of S5, for X-rays (top) and neutrons (bottom). Lines are given a full width of 0.12°, and some strong peaks are labelled, in the conventional cell of S5, by the reflection that adds the most at their top.

### Polymorph S5

DFT's static cell, in Cm, has a = 16.600, b = 9.745 and c = 5.697 Å, with α = 90.0°, β = 106.3° and γ = 90.0°. The thermal strain comes from the learned potential's phonons in twelve strained cells. To first order it is the elastic compliance times Σ E·γ/V, where E is a mode's energy with its zero-point part, γ its Grüneisen tensor and V the volume. At 300 K that gives 0.24%, 1.43% and 0.36% along a, b and c. The cell then has a = 16.640, b = 9.884 and c = 5.718 Å, with α = 90.0°, β = 106.6° and γ = 90.0°, which is 1.9% larger in volume. The fractional coordinates are left as DFT's.

#### Thermal motion

An atom of mass m has U = Σ E·e·e*/(m·ω²), averaged over the mesh's wave vectors and summed over the branches, where E is a mode's energy with its zero-point part and e the atom's part of its eigenvector. These come from the learned potential's harmonic phonons, on a mesh of 10×6×6. A finite mesh misses a little of the longest waves' motion. At 300 K the distinct sites have the following, in Å², with B = 8π²U for the mean.

| Element and Wyckoff letter | x | y | z | Least U | Middle | Greatest | Mean U | B |
| --- | --- | --- | --- | --- | --- | --- | --- | --- |
| O b | 0.6031 | 0.6425 | 0.9391 | 0.0065 | 0.0088 | 0.0216 | 0.0123 | 0.97 |
| O a | 0.9572 | 0.0000 | 0.6172 | 0.0057 | 0.0105 | 0.0117 | 0.0093 | 0.74 |
| O b | 0.4305 | 0.1495 | 0.5654 | 0.0058 | 0.0074 | 0.0102 | 0.0078 | 0.62 |
| O b | 0.4583 | 0.3615 | 0.0833 | 0.0067 | 0.0088 | 0.0175 | 0.0110 | 0.87 |
| O b | 0.6214 | 0.1420 | 0.3979 | 0.0070 | 0.0110 | 0.0167 | 0.0116 | 0.91 |
| O a | 0.6614 | 0.0000 | 0.0137 | 0.0086 | 0.0136 | 0.2892 | 0.1038 | 8.20 |
| O b | 0.2823 | 0.1502 | 0.7381 | 0.0065 | 0.0076 | 0.0093 | 0.0078 | 0.62 |
| O a | 0.4343 | 0.0000 | 0.9967 | 0.0059 | 0.0073 | 0.0085 | 0.0073 | 0.57 |
| O a | 0.2852 | 0.0000 | 0.3066 | 0.0058 | 0.0089 | 0.0093 | 0.0080 | 0.63 |
| O a | 0.7745 | 0.0000 | 0.4797 | 0.0076 | 0.0173 | 0.2624 | 0.0958 | 7.56 |
| Na b | 0.3656 | 0.8425 | 0.1489 | 0.0083 | 0.0104 | 0.0155 | 0.0114 | 0.90 |
| Na a | 0.5064 | 0.0000 | 0.4176 | 0.0079 | 0.0099 | 0.0178 | 0.0119 | 0.94 |
| Na a | 0.2094 | 0.0000 | 0.9058 | 0.0083 | 0.0088 | 0.0112 | 0.0094 | 0.74 |
| Na b | 0.5226 | 0.1702 | 0.9691 | 0.0078 | 0.0125 | 0.0171 | 0.0125 | 0.98 |
| Na b | 0.5179 | 0.6934 | 0.4858 | 0.0098 | 0.0125 | 0.0149 | 0.0124 | 0.98 |
| Na a | 0.8756 | 0.0000 | 0.2350 | 0.0100 | 0.0138 | 0.0199 | 0.0146 | 1.15 |
| Na b | 0.3642 | 0.6741 | 0.6895 | 0.0081 | 0.0112 | 0.0181 | 0.0125 | 0.98 |
| Na b | 0.1961 | 0.1657 | 0.3379 | 0.0088 | 0.0121 | 0.0197 | 0.0135 | 1.07 |
| Na b | 0.6853 | 0.1980 | 0.8060 | 0.0114 | 0.0143 | 0.0167 | 0.0141 | 1.12 |
| V a | 0.6710 | 0.0000 | 0.3220 | 0.0060 | 0.0074 | 0.0242 | 0.0125 | 0.99 |
| Sb a | 0.3584 | 0.0000 | 0.6531 | 0.0042 | 0.0045 | 0.0054 | 0.0047 | 0.37 |
| Ta a | 0.0188 | 0.0000 | 0.9422 | 0.0048 | 0.0053 | 0.0078 | 0.0060 | 0.47 |

| T (K) | Mean U of O | Mean U of Na | Mean U of V | Mean U of Sb | Mean U of Ta |
| --- | --- | --- | --- | --- | --- |
| 0 | 0.0040 | 0.0039 | 0.0019 | 0.0009 | 0.0009 |
| 100 | 0.0087 | 0.0055 | 0.0047 | 0.0018 | 0.0022 |
| 200 | 0.0150 | 0.0088 | 0.0085 | 0.0032 | 0.0040 |
| 300 | 0.0217 | 0.0126 | 0.0125 | 0.0047 | 0.0060 |
| 400 | 0.0285 | 0.0164 | 0.0166 | 0.0062 | 0.0079 |
| 600 | 0.0422 | 0.0243 | 0.0247 | 0.0092 | 0.0118 |
| 900 | 0.0629 | 0.0362 | 0.0370 | 0.0138 | 0.0177 |

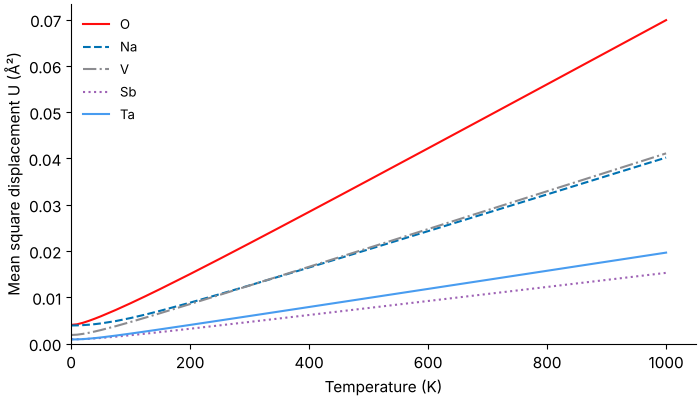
The harmonic mean square displacement along one direction in S5, averaged over directions and over each element's atoms. What remains at 0 K is zero-point motion.

#### The strongest X-ray line, worked through

For 5 3 −1, d = 2.2876 Å, so 2θ = 39.35° and sin θ/λ = 0.2186 per Å. Each element's sum is over its atoms in the calculated cell of 33, and holds their phases and thermal factors.

| Element | f (electrons) | Sum, real part | Imaginary part |
| --- | --- | --- | --- |
| O | 5.31 | 5.646 | 10.203 |
| Na | 8.08 | 8.864 | 10.299 |
| V | 16.42 | 0.954 | 0.201 |
| Sb | 39.87 | 0.631 | 0.753 |
| Ta | 60.35 | 0.563 | 0.796 |

Adding f times each sum gives |F| = 281.0 electrons. The line's strength is |F|² times the number of equivalent reflections, 4, times the Lorentz and polarisation factor (1 + cos²2θ)/(sin²θ·cos θ) = 15.0. Neutrons have the same form without the factor 1 + cos²2θ.

#### Lines

From 2θ = 3.1° to 70°, 164 distinct reflections reach 1% of the strongest for X-rays or for neutrons. These are the 150 strongest. Reflections that overlap are listed apart.

| h k l | d (Å) | 2θ (°) | Equivalents | X-ray F (electrons) | X-ray strength (strongest = 100) | Neutron F (fm) | Neutron strength (strongest = 100) |
| --- | --- | --- | --- | --- | --- | --- | --- |
| 1 1 0 | 8.4016 | 10.52 | 4 | 44.0 | 38.4 | 10.7 | 8.9 |
| 2 0 0 | 7.9749 | 11.09 | 2 | 65.8 | 38.7 | 17.1 | 10.3 |
| 0 0 1 | 5.4808 | 16.16 | 2 | 57.1 | 13.6 | 12.1 | 2.4 |
| 2 0 −1 | 5.2724 | 16.80 | 2 | 130.1 | 65.0 | 20.2 | 6.3 |
| 1 1 −1 | 4.9424 | 17.93 | 4 | 42.5 | 12.1 | 9.9 | 2.7 |
| 0 2 0 | 4.9420 | 17.93 | 2 | 114.5 | 44.0 | 12.0 | 1.9 |
| 3 1 0 | 4.6822 | 18.94 | 4 | 123.2 | 91.1 | 18.7 | 8.5 |
| 1 1 1 | 4.3042 | 20.62 | 4 | 124.7 | 78.3 | 18.7 | 7.2 |
| 2 2 0 | 4.2008 | 21.13 | 4 | 45.7 | 10.0 | 13.7 | 3.7 |
| 3 1 −1 | 4.1050 | 21.63 | 4 | 50.4 | 11.6 | 10.4 | 2.0 |
| 2 0 1 | 4.0144 | 22.13 | 2 | 39.0 | 3.3 | 17.8 | 2.9 |
| 4 0 0 | 3.9874 | 22.28 | 2 | 12.4 | 0.3 | 12.4 | 1.4 |
| 4 0 −1 | 3.7768 | 23.54 | 2 | 32.2 | 2.0 | 4.2 | 0.1 |
| 0 2 1 | 3.6703 | 24.23 | 4 | 37.5 | 5.1 | 8.9 | 1.2 |
| 2 2 −1 | 3.6057 | 24.67 | 4 | 118.7 | 48.8 | 20.4 | 6.1 |
| 1 3 0 | 3.2266 | 27.62 | 4 | 28.9 | 2.3 | 10.7 | 1.4 |
| 3 1 1 | 3.1868 | 27.98 | 4 | 61.9 | 10.2 | 12.9 | 1.9 |
| 2 2 1 | 3.1159 | 28.63 | 4 | 32.1 | 2.6 | 10.4 | 1.2 |
| 4 2 0 | 3.1033 | 28.74 | 4 | 32.7 | 2.7 | 11.0 | 1.3 |
| 5 1 0 | 3.0358 | 29.40 | 4 | 54.0 | 7.0 | 9.4 | 0.9 |
| 5 1 −1 | 3.0262 | 29.49 | 4 | 85.5 | 17.3 | 12.1 | 1.5 |
| 4 2 −1 | 3.0008 | 29.75 | 4 | 39.5 | 3.6 | 15.6 | 2.5 |
| 4 0 1 | 2.8599 | 31.25 | 2 | 99.4 | 10.4 | 7.5 | 0.3 |
| 2 0 −2 | 2.8536 | 31.32 | 2 | 63.3 | 4.2 | 8.4 | 0.3 |
| 1 3 −1 | 2.8534 | 31.32 | 4 | 19.2 | 0.8 | 15.3 | 2.2 |
| 3 3 0 | 2.8005 | 31.93 | 4 | 98.4 | 19.4 | 6.9 | 0.4 |
| 0 0 2 | 2.7404 | 32.65 | 2 | 51.0 | 2.5 | 24.5 | 2.6 |
| 1 1 −2 | 2.7289 | 32.79 | 4 | 84.0 | 13.3 | 13.5 | 1.5 |
| 6 0 −1 | 2.7148 | 32.97 | 2 | 46.5 | 2.0 | 6.6 | 0.2 |
| 1 3 1 | 2.7130 | 32.99 | 4 | 161.8 | 48.8 | 9.9 | 0.8 |
| 3 1 −2 | 2.6759 | 33.46 | 4 | 39.2 | 2.8 | 11.2 | 1.0 |
| 3 3 −1 | 2.6609 | 33.65 | 4 | 54.7 | 5.3 | 17.7 | 2.5 |
| 6 0 0 | 2.6583 | 33.69 | 2 | 159.9 | 22.8 | 16.4 | 1.1 |
| 4 0 −2 | 2.6362 | 33.98 | 2 | 159.7 | 22.3 | 7.9 | 0.2 |
| 1 1 2 | 2.4971 | 35.93 | 4 | 48.4 | 3.6 | 6.9 | 0.3 |
| 4 2 1 | 2.4753 | 36.26 | 4 | 91.0 | 12.6 | 14.6 | 1.5 |
| 2 2 −2 | 2.4712 | 36.32 | 4 | 60.8 | 5.6 | 7.2 | 0.4 |
| 0 4 0 | 2.4710 | 36.33 | 2 | 95.7 | 6.9 | 10.1 | 0.4 |
| 0 2 2 | 2.3966 | 37.50 | 4 | 34.9 | 1.7 | 11.6 | 0.9 |
| 2 0 2 | 2.3907 | 37.59 | 2 | 257.0 | 46.3 | 114.0 | 42.9 |
| 5 1 −2 | 2.3805 | 37.76 | 4 | 41.1 | 2.3 | 1.1 | 0.0 |
| 6 2 −1 | 2.3794 | 37.78 | 4 | 43.8 | 2.7 | 13.9 | 1.3 |
| 2 4 0 | 2.3603 | 38.10 | 4 | 32.8 | 1.5 | 13.0 | 1.1 |
| 3 3 1 | 2.3547 | 38.19 | 4 | 68.7 | 6.4 | 13.3 | 1.1 |
| 6 2 0 | 2.3411 | 38.42 | 4 | 69.8 | 6.5 | 11.9 | 0.9 |
| 4 2 −2 | 2.3260 | 38.68 | 4 | 71.0 | 6.6 | 8.0 | 0.4 |
| 5 3 0 | 2.2918 | 39.28 | 4 | 43.9 | 2.5 | 11.6 | 0.8 |
| 7 1 −1 | 2.2911 | 39.29 | 4 | 47.5 | 2.9 | 15.9 | 1.5 |
| 5 3 −1 | 2.2876 | 39.35 | 4 | 281.0 | 100.0 | 128.3 | 100.0 |
| 0 4 1 | 2.2527 | 39.99 | 4 | 41.6 | 2.1 | 2.3 | 0.0 |
| 2 4 −1 | 2.2375 | 40.27 | 4 | 82.1 | 8.1 | 26.1 | 4.0 |
| 6 0 1 | 2.1621 | 41.74 | 2 | 50.9 | 1.4 | 12.7 | 0.4 |
| 2 2 2 | 2.1521 | 41.95 | 4 | 55.5 | 3.4 | 18.1 | 1.8 |
| 1 3 −2 | 2.1508 | 41.97 | 4 | 77.4 | 6.6 | 16.0 | 1.4 |
| 3 1 2 | 2.1423 | 42.15 | 4 | 35.3 | 1.4 | 36.1 | 7.0 |
| 4 4 0 | 2.1004 | 43.03 | 4 | 42.7 | 1.9 | 24.2 | 3.0 |
| 8 0 −1 | 2.0730 | 43.63 | 2 | 59.4 | 1.8 | 26.5 | 1.8 |
| 4 4 −1 | 2.0678 | 43.74 | 4 | 46.8 | 2.2 | 30.7 | 4.8 |
| 1 3 2 | 2.0317 | 44.56 | 4 | 49.2 | 2.3 | 5.8 | 0.2 |
| 7 1 −2 | 2.0214 | 44.80 | 4 | 67.3 | 4.3 | 26.7 | 3.4 |
| 4 0 2 | 2.0072 | 45.14 | 2 | 97.2 | 4.4 | 33.7 | 2.7 |
| 8 0 0 | 1.9937 | 45.46 | 2 | 71.8 | 2.4 | 11.0 | 0.3 |
| 6 2 1 | 1.9808 | 45.77 | 4 | 49.5 | 2.2 | 8.9 | 0.4 |
| 5 3 −2 | 1.9674 | 46.10 | 4 | 62.6 | 3.5 | 20.0 | 1.8 |
| 7 3 −1 | 1.9160 | 47.41 | 4 | 66.1 | 3.6 | 26.9 | 3.2 |
| 8 2 −1 | 1.9116 | 47.53 | 4 | 91.7 | 7.0 | 13.8 | 0.8 |
| 8 0 −2 | 1.8884 | 48.15 | 2 | 54.9 | 1.2 | 18.8 | 0.8 |
| 7 1 1 | 1.8838 | 48.27 | 4 | 62.3 | 3.1 | 24.8 | 2.6 |
| 4 0 −3 | 1.8756 | 48.50 | 2 | 55.3 | 1.2 | 3.1 | 0.0 |
| 7 3 0 | 1.8740 | 48.54 | 4 | 43.7 | 1.5 | 21.2 | 1.9 |
| 4 4 1 | 1.8698 | 48.66 | 4 | 56.8 | 2.5 | 31.1 | 4.1 |
| 3 1 −3 | 1.8681 | 48.70 | 4 | 52.2 | 2.1 | 23.0 | 2.2 |
| 2 4 −2 | 1.8680 | 48.71 | 4 | 51.0 | 2.0 | 14.3 | 0.9 |
| 4 2 2 | 1.8597 | 48.94 | 4 | 76.8 | 4.6 | 26.7 | 3.0 |
| 3 5 0 | 1.8529 | 49.13 | 4 | 96.0 | 7.1 | 10.5 | 0.5 |
| 8 2 0 | 1.8489 | 49.24 | 4 | 52.0 | 2.1 | 4.9 | 0.1 |
| 1 1 −3 | 1.8436 | 49.39 | 4 | 76.9 | 4.5 | 25.3 | 2.6 |
| 6 4 −1 | 1.8274 | 49.86 | 4 | 59.0 | 2.6 | 27.5 | 3.0 |
| 0 0 3 | 1.8269 | 49.88 | 2 | 99.1 | 3.6 | 29.2 | 1.7 |
| 1 5 1 | 1.8268 | 49.88 | 4 | 48.5 | 1.7 | 33.1 | 4.4 |
| 3 5 −1 | 1.8107 | 50.35 | 4 | 48.8 | 1.7 | 15.6 | 1.0 |
| 6 4 0 | 1.8099 | 50.38 | 4 | 114.3 | 9.5 | 33.6 | 4.5 |
| 5 1 2 | 1.8052 | 50.52 | 4 | 120.5 | 10.5 | 38.4 | 5.8 |
| 4 4 −2 | 1.8028 | 50.59 | 4 | 117.0 | 9.8 | 38.8 | 5.9 |
| 5 1 −3 | 1.7951 | 50.82 | 4 | 43.8 | 1.4 | 13.3 | 0.7 |
| 2 2 −3 | 1.7757 | 51.42 | 4 | 21.9 | 0.3 | 17.7 | 1.2 |
| 8 2 −2 | 1.7640 | 51.78 | 4 | 64.4 | 2.8 | 24.2 | 2.2 |
| 6 0 −3 | 1.7575 | 51.99 | 2 | 53.2 | 1.0 | 32.0 | 1.9 |
| 7 3 −2 | 1.7498 | 52.24 | 4 | 100.0 | 6.7 | 31.2 | 3.6 |
| 9 1 0 | 1.7444 | 52.41 | 4 | 67.5 | 3.0 | 24.5 | 2.2 |
| 2 4 2 | 1.7182 | 53.27 | 4 | 58.1 | 2.2 | 36.8 | 4.9 |
| 0 2 3 | 1.7136 | 53.43 | 4 | 115.4 | 8.5 | 33.3 | 4.0 |
| 3 5 1 | 1.7047 | 53.73 | 4 | 50.9 | 1.6 | 11.4 | 0.5 |
| 9 1 −2 | 1.7039 | 53.75 | 4 | 48.0 | 1.4 | 24.8 | 2.2 |
| 5 5 0 | 1.6803 | 54.57 | 4 | 46.1 | 1.3 | 11.4 | 0.5 |
| 5 5 −1 | 1.6787 | 54.63 | 4 | 85.9 | 4.5 | 25.6 | 2.3 |
| 7 3 1 | 1.6582 | 55.36 | 4 | 196.2 | 22.5 | 101.3 | 34.8 |
| 6 2 −3 | 1.6559 | 55.45 | 4 | 77.7 | 3.5 | 4.4 | 0.1 |
| 7 1 −3 | 1.6540 | 55.51 | 4 | 57.6 | 1.9 | 7.9 | 0.2 |
| 3 3 −3 | 1.6475 | 55.75 | 4 | 200.1 | 23.1 | 107.6 | 38.9 |
| 0 6 0 | 1.6473 | 55.76 | 2 | 223.4 | 14.4 | 117.0 | 23.0 |
| 1 3 −3 | 1.6306 | 56.38 | 4 | 85.9 | 4.2 | 31.0 | 3.2 |
| 6 4 1 | 1.6272 | 56.51 | 4 | 52.2 | 1.5 | 10.6 | 0.4 |
| 8 2 1 | 1.6266 | 56.53 | 4 | 23.9 | 0.3 | 24.7 | 2.0 |
| 1 5 −2 | 1.6223 | 56.69 | 4 | 81.1 | 3.7 | 8.8 | 0.3 |
| 2 6 0 | 1.6133 | 57.04 | 4 | 46.9 | 1.2 | 17.6 | 1.0 |
| 5 3 2 | 1.6038 | 57.41 | 4 | 90.0 | 4.4 | 12.5 | 0.5 |
| 10 0 −2 | 1.5894 | 57.98 | 2 | 208.3 | 11.4 | 111.2 | 19.5 |
| 8 4 −1 | 1.5881 | 58.03 | 4 | 80.3 | 3.4 | 22.8 | 1.6 |
| 10 2 −1 | 1.5770 | 58.48 | 4 | 56.2 | 1.6 | 17.4 | 0.9 |
| 3 1 3 | 1.5735 | 58.62 | 4 | 73.2 | 2.8 | 19.8 | 1.2 |
| 2 6 −1 | 1.5724 | 58.67 | 4 | 101.9 | 5.3 | 24.4 | 1.9 |
| 9 3 0 | 1.5607 | 59.15 | 4 | 97.1 | 4.8 | 27.2 | 2.3 |
| 4 4 2 | 1.5580 | 59.26 | 4 | 65.5 | 2.2 | 24.9 | 1.9 |
| 8 4 0 | 1.5516 | 59.53 | 4 | 53.7 | 1.4 | 17.5 | 0.9 |
| 9 1 1 | 1.5419 | 59.94 | 4 | 64.5 | 2.0 | 19.1 | 1.1 |
| 7 1 2 | 1.5298 | 60.47 | 4 | 52.0 | 1.3 | 8.2 | 0.2 |
| 10 2 −2 | 1.5131 | 61.21 | 4 | 63.6 | 1.9 | 6.0 | 0.1 |
| 2 4 −3 | 1.5076 | 61.45 | 4 | 23.6 | 0.3 | 32.9 | 3.1 |
| 7 3 −3 | 1.4950 | 62.03 | 4 | 54.7 | 1.4 | 1.4 | 0.0 |
| 11 1 −1 | 1.4950 | 62.03 | 4 | 75.0 | 2.6 | 12.4 | 0.4 |
| 9 1 −3 | 1.4871 | 62.40 | 4 | 73.7 | 2.4 | 14.1 | 0.6 |
| 0 4 3 | 1.4690 | 63.25 | 4 | 91.7 | 3.7 | 28.9 | 2.3 |
| 11 1 −2 | 1.4500 | 64.18 | 4 | 53.6 | 1.2 | 22.7 | 1.4 |
| 3 3 3 | 1.4347 | 64.94 | 4 | 105.5 | 4.6 | 16.8 | 0.8 |
| 6 4 −3 | 1.4322 | 65.08 | 4 | 66.7 | 1.8 | 14.7 | 0.6 |
| 8 0 2 | 1.4299 | 65.19 | 2 | 108.1 | 2.4 | 19.2 | 0.5 |
| 7 5 −2 | 1.4280 | 65.29 | 4 | 77.8 | 2.5 | 14.6 | 0.6 |
| 4 6 1 | 1.4275 | 65.32 | 4 | 86.8 | 3.1 | 5.3 | 0.1 |
| 2 6 −2 | 1.4267 | 65.36 | 4 | 55.7 | 1.3 | 9.7 | 0.2 |
| 2 0 −4 | 1.4196 | 65.72 | 2 | 102.1 | 2.1 | 16.0 | 0.3 |
| 8 4 1 | 1.4131 | 66.07 | 4 | 39.0 | 0.6 | 41.4 | 4.5 |
| 9 3 1 | 1.4107 | 66.19 | 4 | 81.5 | 2.6 | 26.5 | 1.8 |
| 1 7 0 | 1.4065 | 66.41 | 4 | 43.2 | 0.7 | 24.1 | 1.5 |
| 5 1 3 | 1.4059 | 66.45 | 4 | 56.3 | 1.2 | 1.7 | 0.0 |
| 6 6 0 | 1.4003 | 66.75 | 4 | 120.8 | 5.6 | 6.6 | 0.1 |
| 5 1 −4 | 1.3992 | 66.80 | 4 | 86.8 | 2.9 | 31.4 | 2.5 |
| 4 6 −2 | 1.3970 | 66.93 | 4 | 121.3 | 5.7 | 1.0 | 0.0 |
| 2 4 3 | 1.3891 | 67.36 | 4 | 57.1 | 1.2 | 17.3 | 0.8 |
| 7 5 1 | 1.3769 | 68.03 | 4 | 58.3 | 1.3 | 7.9 | 0.2 |
| 11 3 −1 | 1.3745 | 68.17 | 4 | 121.1 | 5.4 | 16.0 | 0.6 |
| 3 5 −3 | 1.3708 | 68.38 | 4 | 57.5 | 1.2 | 11.0 | 0.3 |
| 10 2 1 | 1.3703 | 68.41 | 4 | 104.5 | 4.0 | 40.6 | 4.1 |
| 9 3 −3 | 1.3683 | 68.52 | 4 | 117.4 | 5.1 | 6.7 | 0.1 |
| 3 7 0 | 1.3647 | 68.73 | 4 | 68.3 | 1.7 | 14.9 | 0.5 |
| 1 5 −3 | 1.3610 | 68.94 | 4 | 70.6 | 1.8 | 26.5 | 1.7 |
| 2 6 2 | 1.3565 | 69.20 | 4 | 155.3 | 8.7 | 82.8 | 16.7 |
| 1 7 1 | 1.3542 | 69.34 | 4 | 115.3 | 4.8 | 51.2 | 6.4 |
| 5 5 2 | 1.3453 | 69.86 | 4 | 101.2 | 3.6 | 29.1 | 2.0 |
| 7 1 −4 | 1.3448 | 69.89 | 4 | 17.0 | 0.1 | 22.5 | 1.2 |

### Limits

As a test, six supercells were drawn from the harmonic phonons' own distribution of displacements, with zero-point motion. This is the rms force that the harmonic constants miss in them, as a share of the whole, at the first of 100, 300 and 600 K where it passes 40%. A large share need not shift an element's mean frequency much.

| T (K) | All atoms of S5 | O | Na | V | Sb | Ta |
| --- | --- | --- | --- | --- | --- | --- |
| 300 | 35% | 41% | 32% | 27% | 16% | 17% |
| 600 | 56% | 60% | 66% | 38% | 24% | 23% |

Texture, absorption, anomalous scattering and diffuse scattering are left out. With the force constants interpolated between the supercell's own wave vectors, S5 has imaginary modes down to 0.53i THz, which are left out of any sum that meets them. At q = (0, 0, −1/2) in the conventional cell's reciprocal axes, interpolation gives 0.53i THz, and a supercell that holds that wave vector gives 0.35i THz. So the structure may distort when cold, and values that hang on the lowest modes are unsure. In S5 56% of the rms force at 600 K isn't harmonic, so its values at that temperature and above are rough. For O in S5 41% of the rms force isn't harmonic at 300 K, so that element's motion is rough from there. No separate long-range electric term is added to the phonons, so the splitting of longitudinal from transverse optical modes is missing at Γ and rough near it.
